# Simulated properties of PoPtO3, polymorph S2

The nominal charges in PoPtO3 are Po +2, Pt +4 and O -2. A structure search gave the polymorphs and their orderings their names. PET-MAD and PET-OMat are open learned potentials, and are named wherever they're used. These logs supplement a report on the compound, whose other calculations supply the inputs that aren't derived here.

S2, an ordered state, as relaxed in r²SCAN+rVV10 with no U, in fractional coordinates:
P21/m; a 4.433, b 6.078, c 5.260, α 90.0, β 99.0, γ 90.0
Po 2e 0.605 0.250 0.836
Pt 2c 0.000 0.000 0.500
O 4f 0.257 0.493 0.848
O 2e 0.283 0.250 0.447
Po has 5 O at 2.14–2.31 Å; Pt has 4 O at 2.00–2.02 Å.
By those neighbours, the Po polyhedra share edges with one another and form chains; the Pt polyhedra share corners with one another and form chains. All the bonds between cations and anions together form sheets.

A calculation below may use another cell or other axes, or relax the structure again.

## Thermal expansion and heat capacity of polymorph S2

The potential here is PET-MAD (pet-mad-s v1.6.0), an open one that learned r²SCAN and covers these elements. It has no spin–orbit coupling, and no bar covers that. Po is given a mass of 208.98, and the heat and damage of radioactive decay are left out.

A harmonic crystal doesn't expand. A real one does because its frequencies change with strain, so that straining it can lower the phonons' free energy at the cost of some elastic energy. Two routes are taken. The first expands to first order about the static structure, which gives every direction. The second finds the least of the free energy over several volumes, which also gives the bulk modulus against temperature, but it keeps the static shape of the cell at each volume. Neither includes the change of frequency that the phonons' own amplitudes bring.

### Polymorph S2

The structure (P2_1/m, 10 atoms) was taken from DFT and relaxed again in PET-MAD, since phonons need a structure at rest in the forces that are used. Its volume went from 13.996 to 14.307 Å³ per atom, a change of 2.2%, and the furthest that an atom moved within the cell was 0.068 Å. The conventional cell is then a = 4.591, b = 6.084 and c = 5.186 Å, with α = 90.0°, β = 99.0° and γ = 90.0°.

The force constants come from moving each of the 10 atoms of the primitive cell by ±0.02 Å along three axes, in a supercell of 390 atoms whose shortest repeat is 19.3 Å. On a mesh of 14×12×10 wave vectors, which avoids Γ, the frequencies reach 20.62 THz and average 9.56 THz. The lowest is 0.17 THz, so none is imaginary.

The mesh's modes are spread as follows, per atom of the crystal. Each mode is divided among the elements by their shares of its kinetic energy.

| Frequency (THz) | All | O | Pt | Po |
| --- | --- | --- | --- | --- |
| 0.00 to 0.69 | 0.0076 | 0.0008 | 0.0033 | 0.0035 |
| 0.69 to 1.37 | 0.0765 | 0.0079 | 0.0334 | 0.0352 |
| 1.37 to 2.06 | 0.1688 | 0.0146 | 0.0713 | 0.0829 |
| 2.06 to 2.75 | 0.2248 | 0.0156 | 0.1185 | 0.0907 |
| 2.75 to 3.44 | 0.1954 | 0.0119 | 0.0903 | 0.0932 |
| 3.44 to 4.12 | 0.1413 | 0.0130 | 0.0490 | 0.0793 |
| 4.12 to 4.81 | 0.1973 | 0.0433 | 0.0655 | 0.0884 |
| 4.81 to 5.50 | 0.1032 | 0.0507 | 0.0253 | 0.0272 |
| 5.50 to 6.19 | 0.1973 | 0.0642 | 0.0715 | 0.0616 |
| 6.19 to 6.87 | 0.0894 | 0.0639 | 0.0117 | 0.0139 |
| 6.87 to 7.56 | 0.0658 | 0.0569 | 0.0051 | 0.0039 |
| 7.56 to 8.25 | 0.0952 | 0.0829 | 0.0059 | 0.0065 |
| 8.25 to 8.94 | 0.0374 | 0.0328 | 0.0020 | 0.0026 |
| 8.94 to 9.62 | 0.0021 | 0.0021 | 0.0000 | 0.0001 |
| 9.62 to 10.31 | 0.0364 | 0.0350 | 0.0005 | 0.0009 |
| 10.31 to 11.00 | 0.0560 | 0.0537 | 0.0013 | 0.0009 |
| 11.00 to 11.69 | 0.0429 | 0.0408 | 0.0015 | 0.0005 |
| 11.69 to 12.37 | 0.0506 | 0.0479 | 0.0018 | 0.0009 |
| 12.37 to 13.06 | 0.0120 | 0.0115 | 0.0003 | 0.0002 |
| 13.06 to 13.75 | 0.0562 | 0.0541 | 0.0015 | 0.0007 |
| 13.75 to 14.44 | 0.1362 | 0.1255 | 0.0097 | 0.0009 |
| 14.44 to 15.12 | 0.1708 | 0.1620 | 0.0074 | 0.0014 |
| 15.12 to 15.81 | 0.1599 | 0.1524 | 0.0058 | 0.0017 |
| 15.81 to 16.50 | 0.1582 | 0.1503 | 0.0066 | 0.0013 |
| 16.50 to 17.19 | 0.1676 | 0.1631 | 0.0041 | 0.0005 |
| 17.19 to 17.87 | 0.0829 | 0.0803 | 0.0021 | 0.0004 |
| 17.87 to 18.56 | 0.0682 | 0.0667 | 0.0011 | 0.0004 |
| 18.56 to 19.25 | 0.0058 | 0.0056 | 0.0003 | 0.0000 |
| 19.25 to 19.94 | 0.0988 | 0.0957 | 0.0030 | 0.0001 |
| 19.94 to 20.62 | 0.0954 | 0.0947 | 0.0005 | 0.0001 |

#### Heat capacity and entropy

With x = hν/kT, a mode adds k·x²eˣ/(eˣ − 1)² to the heat capacity, k[x/(eˣ − 1) − ln(1 − e⁻ˣ)] to the entropy, and hν/2 + kT ln(1 − e⁻ˣ) to the free energy. These are averaged over the mesh, and given per atom. The mean square frequency is 129.57 THz², which corresponds to a Debye temperature of (h/k)·√(5⟨ν²⟩/3) = 705 K.

| T (K) | Free energy (meV) | Energy (meV) | Entropy (k) | Cv (k) | Cv (J/(g K)) |
| --- | --- | --- | --- | --- | --- |
| 0 | 59.33 | 59.33 | 0.0000 | 0.0000 | 0.0000 |
| 30 | 59.23 | 59.58 | 0.1362 | 0.2978 | 0.0274 |
| 40 | 59.07 | 59.91 | 0.2448 | 0.4637 | 0.0426 |
| 50 | 58.80 | 60.38 | 0.3652 | 0.6189 | 0.0569 |
| 75 | 57.68 | 62.08 | 0.6802 | 0.9418 | 0.0866 |
| 100 | 55.88 | 64.39 | 0.9869 | 1.1947 | 0.1099 |
| 125 | 53.44 | 67.20 | 1.2775 | 1.4135 | 0.1300 |
| 150 | 50.39 | 70.46 | 1.5530 | 1.6116 | 0.1482 |
| 200 | 42.58 | 78.16 | 2.0645 | 1.9462 | 0.1790 |
| 250 | 32.67 | 87.11 | 2.5272 | 2.1975 | 0.2021 |
| 300 | 20.86 | 96.99 | 2.9449 | 2.3795 | 0.2188 |
| 350 | 7.35 | 107.54 | 3.3221 | 2.5110 | 0.2309 |
| 400 | −7.71 | 118.58 | 3.6640 | 2.6073 | 0.2398 |
| 450 | −24.18 | 129.98 | 3.9754 | 2.6790 | 0.2464 |
| 500 | −41.93 | 141.64 | 4.2606 | 2.7334 | 0.2514 |
| 600 | −80.88 | 165.55 | 4.7662 | 2.8086 | 0.2583 |
| 700 | −123.88 | 189.97 | 5.2030 | 2.8564 | 0.2627 |
| 800 | −170.40 | 214.73 | 5.5866 | 2.8886 | 0.2656 |
| 900 | −220.04 | 239.73 | 5.9282 | 2.9111 | 0.2677 |
| 1000 | −272.48 | 264.89 | 6.2358 | 2.9275 | 0.2692 |

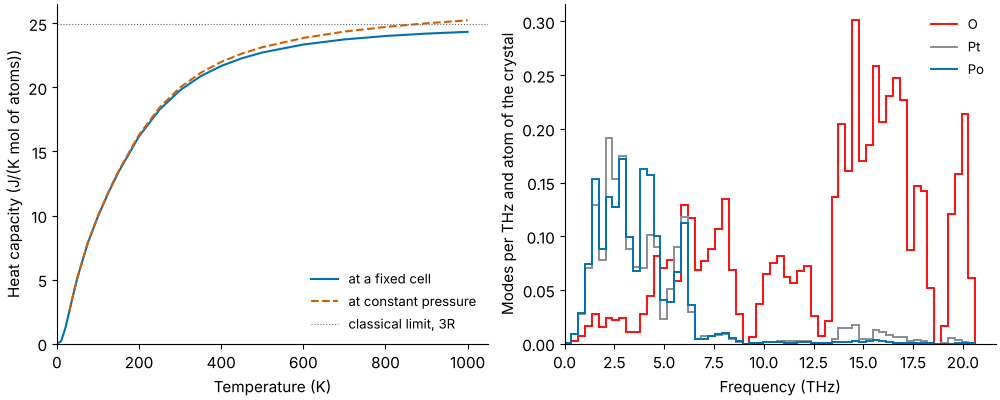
The lattice's heat capacity in S2 (left), and the density of the phonons from which it comes, divided among the elements by their shares of each mode's kinetic energy (right).

#### Stiffness

The cell was strained by ±0.6% in each of the six Voigt directions, with shears as engineering strains, and its atoms were relaxed each time. x, y and z are the Cartesian axes in which the conventional cell's unit vectors are a = (1.000, 0.000, −0.001), b = (0.000, 1.000, 0.000), c = (−0.156, 0.000, 0.988). Stresses are in GPa, and positive in tension.

| Strain | xx | yy | zz | yz | xz | xy | Energy (meV/atom) | Largest shift (Å) |
| --- | --- | --- | --- | --- | --- | --- | --- | --- |
| +xx | 0.632 | 0.323 | 0.601 | 0.000 | 0.222 | 0.002 | 0.171 | 0.010 |
| −xx | −0.657 | −0.347 | −0.630 | −0.001 | −0.214 | −0.001 | 0.175 | 0.009 |
| +yy | 0.321 | 0.875 | 0.263 | −0.001 | −0.060 | 0.002 | 0.236 | 0.011 |
| −yy | −0.350 | −0.899 | −0.284 | 0.000 | 0.062 | −0.001 | 0.240 | 0.011 |
| +zz | 0.598 | 0.261 | 1.099 | 0.000 | 0.523 | 0.000 | 0.297 | 0.010 |
| −zz | −0.633 | −0.285 | −1.156 | −0.001 | −0.542 | 0.000 | 0.307 | 0.010 |
| +yz | −0.002 | −0.001 | −0.002 | 0.307 | 0.000 | 0.114 | 0.082 | 0.004 |
| −yz | −0.003 | −0.001 | −0.003 | −0.308 | 0.000 | −0.113 | 0.083 | 0.004 |
| +xz | 0.216 | −0.063 | 0.528 | 0.000 | 0.506 | 0.001 | 0.136 | 0.004 |
| −xz | −0.220 | 0.059 | −0.537 | 0.000 | −0.511 | 0.000 | 0.137 | 0.005 |
| +xy | −0.002 | 0.000 | −0.002 | 0.114 | 0.001 | 0.249 | 0.067 | 0.006 |
| −xy | −0.004 | −0.004 | −0.002 | −0.114 | 0.001 | −0.248 | 0.067 | 0.006 |

Each column of the stiffness is the difference between two such stresses over 0.012. So C₁₁ = (0.632 − (−0.657))/0.012 = 107.4 GPa. Making the matrix symmetric and giving it the relaxed structure's symmetry changes no entry by more than 0.1 GPa.

| C (GPa) | xx | yy | zz | yz | xz | xy |
| --- | --- | --- | --- | --- | --- | --- |
| xx | 107.4 | 55.9 | 102.6 | 0.1 | 36.3 | 0.2 |
| yy | 55.9 | 147.9 | 45.5 | 0.0 | −10.1 | 0.3 |
| zz | 102.6 | 45.5 | 187.9 | 0.1 | 88.8 | 0.0 |
| yz | 0.1 | 0.0 | 0.1 | 51.2 | 0.0 | 19.0 |
| xz | 36.3 | −10.1 | 88.8 | 0.0 | 84.8 | 0.0 |
| xy | 0.2 | 0.3 | 0.0 | 19.0 | 0.0 | 41.4 |

Its least eigenvalue is 21.2 GPa, so it resists every strain. Its inverse is the compliance S, and one over the sum of S's upper left nine entries is the static bulk modulus under even pressure, 75.0 GPa.

#### Grüneisen parameters

The force constants were calculated again in each of the twelve strained cells. A mode with eigenvector e and angular frequency ω then has γᵢ = −⟨e|∂D/∂εᵢ|e⟩/(2ω²) = −∂ln ω/∂εᵢ, where D is the dynamical matrix, and its volume parameter is the mean of γ along x, y and z. The optical modes at Γ are these. Modes within 0.005 THz share their mean. No separate long-range electric term is added to the phonons, so the splitting of longitudinal from transverse optical modes is missing at Γ and rough near it.

| Mode | THz | Mostly | γ xx | γ yy | γ zz | γ volume |
| --- | --- | --- | --- | --- | --- | --- |
| 4 | 2.20 | Pt 72% | 2.66 | 3.38 | 2.36 | 2.80 |
| 5 | 2.56 | Po 50% | 0.98 | 2.33 | 2.33 | 1.88 |
| 6 | 3.05 | Pt 76% | 1.00 | 0.68 | 2.37 | 1.35 |
| 7 | 3.16 | Po 99% | 1.26 | 1.24 | 1.57 | 1.36 |
| 8 | 3.89 | Po 95% | 1.03 | 2.10 | 1.49 | 1.54 |
| 9 | 4.59 | O 89% | 0.36 | 0.14 | −0.70 | −0.07 |
| 10 | 4.61 | Pt 75% | 0.86 | 2.30 | 1.22 | 1.46 |
| 11 | 5.30 | Pt 83% | 0.02 | −0.27 | 0.13 | −0.04 |
| 12 | 5.58 | Po 97% | 0.82 | 0.89 | 1.84 | 1.19 |
| 13 | 6.27 | Pt 49% | 0.33 | 0.59 | 0.60 | 0.51 |
| 14 | 6.35 | O 94% | 0.65 | 2.24 | −0.24 | 0.88 |
| 15 | 6.65 | O 94% | −0.05 | −0.26 | 0.41 | 0.03 |
| 16 | 8.26 | O 87% | 0.22 | 1.25 | 0.47 | 0.65 |
| 17 | 10.67 | O 99% | 0.37 | 0.55 | 0.81 | 0.57 |
| 18 | 12.10 | O 93% | 0.45 | 0.08 | 0.46 | 0.33 |
| 19 | 13.93 | O 95% | 0.25 | 0.55 | 0.33 | 0.38 |
| 20 | 14.11 | O 99% | 0.12 | 0.68 | −0.12 | 0.22 |
| 21 | 14.25 | O 98% | 0.68 | 0.44 | 0.41 | 0.51 |
| 22 | 14.50 | O 91% | 0.54 | 0.73 | 0.29 | 0.52 |
| 23 | 15.32 | O 100% | 0.44 | 0.79 | 0.31 | 0.51 |
| 24 | 15.63 | O 91% | 1.25 | 0.59 | 2.24 | 1.36 |
| 25 | 15.84 | O 91% | 1.30 | 0.41 | 2.59 | 1.44 |
| 26 | 16.00 | O 91% | 0.52 | −0.18 | 0.35 | 0.23 |
| 27 | 16.61 | O 100% | 0.41 | −0.48 | −0.08 | −0.05 |
| 28 | 17.72 | O 96% | 0.59 | 0.87 | 1.22 | 0.89 |
| 29 | 20.00 | O 100% | 1.13 | 0.02 | 2.54 | 1.23 |
| 30 | 20.63 | O 100% | 1.21 | 0.11 | 2.54 | 1.29 |

Over the whole mesh, with the branches numbered by frequency at each wave vector:

| Branch | Range (THz) | Mean γ | Its standard deviation | Heat capacity at 300 K (k) | Mostly |
| --- | --- | --- | --- | --- | --- |
| 1 | 0.17 to 1.85 | 2.26 | 1.14 | 0.996 | Pt 46% |
| 2 | 0.22 to 2.04 | 2.46 | 1.24 | 0.995 | Po 50% |
| 3 | 0.43 to 2.57 | 2.17 | 1.35 | 0.991 | Po 49% |
| 4 | 1.95 to 2.65 | 1.66 | 0.56 | 0.989 | Pt 56% |
| 5 | 2.35 to 2.96 | 1.43 | 0.46 | 0.985 | Pt 50% |
| 6 | 2.66 to 3.11 | 1.25 | 0.27 | 0.982 | Po 47% |
| 7 | 2.99 to 3.79 | 1.26 | 0.26 | 0.977 | Po 54% |
| 8 | 3.59 to 4.18 | 1.33 | 0.31 | 0.969 | Po 54% |
| 9 | 3.92 to 4.62 | 1.06 | 0.57 | 0.962 | Po 43% |
| 10 | 4.09 to 4.88 | 0.85 | 0.53 | 0.957 | Po 50% |
| 11 | 4.63 to 5.48 | 0.46 | 0.33 | 0.947 | O 51% |
| 12 | 5.26 to 6.04 | 0.55 | 0.13 | 0.934 | Pt 42% |
| 13 | 5.75 to 6.38 | 0.39 | 0.15 | 0.925 | O 39% |
| 14 | 5.99 to 6.97 | 0.46 | 0.18 | 0.917 | O 66% |
| 15 | 6.69 to 8.02 | 0.63 | 0.18 | 0.891 | O 87% |
| 16 | 7.73 to 8.91 | 0.78 | 0.10 | 0.868 | O 88% |
| 17 | 9.51 to 11.32 | 0.46 | 0.08 | 0.796 | O 96% |
| 18 | 10.89 to 12.80 | 0.46 | 0.06 | 0.748 | O 95% |
| 19 | 13.15 to 14.28 | 0.48 | 0.08 | 0.679 | O 95% |
| 20 | 13.54 to 14.69 | 0.46 | 0.11 | 0.663 | O 91% |
| 21 | 14.24 to 15.40 | 0.44 | 0.06 | 0.643 | O 95% |
| 22 | 14.45 to 15.64 | 0.47 | 0.05 | 0.631 | O 97% |
| 23 | 14.91 to 15.96 | 0.63 | 0.14 | 0.614 | O 95% |
| 24 | 15.52 to 16.37 | 0.74 | 0.41 | 0.597 | O 94% |
| 25 | 15.85 to 16.95 | 0.44 | 0.54 | 0.576 | O 96% |
| 26 | 16.04 to 17.02 | 0.19 | 0.29 | 0.570 | O 96% |
| 27 | 16.57 to 18.17 | 0.79 | 0.52 | 0.549 | O 98% |
| 28 | 17.18 to 18.55 | 1.14 | 0.19 | 0.526 | O 97% |
| 29 | 19.13 to 20.31 | 1.31 | 0.08 | 0.462 | O 98% |
| 30 | 19.35 to 20.62 | 1.34 | 0.08 | 0.454 | O 98% |

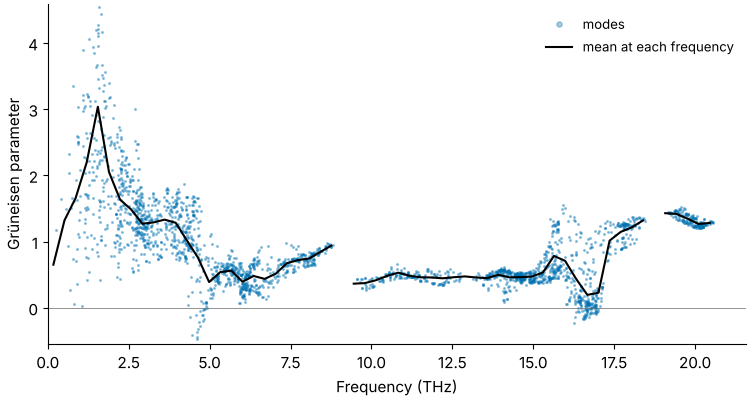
The volume Grüneisen parameters of 2,500 modes of S2 picked at random from the mesh, of which 24 lie outside the plot. A positive one softens as the crystal swells. Modes with a negative one hold 2.6% of the heat capacity at 300 K.

#### Expansion to first order

Warming at a fixed cell builds up a thermal pressure, positive in compression, whose slope with temperature is Σ c·γᵢ/V over the modes, where c is a mode's heat capacity. Letting the cell yield turns that into α = S·Σ c·γ/V. At 300 K, Cv = 2.3795 k per atom and V = 14.307 Å³ per atom, so Cv/V = 2.2963 MPa/K.

| Direction | γ, weighted by heat capacity | Thermal pressure's slope (MPa/K) | α (10⁻⁶/K) |
| --- | --- | --- | --- |
| xx | 0.916 | 2.103 | 4.37 |
| yy | 0.957 | 2.197 | 4.11 |
| zz | 1.131 | 2.597 | 23.42 |
| yz | 0.001 | 0.002 | 0.20 |
| xz | −0.058 | −0.134 | −27.49 |
| xy | −0.007 | −0.017 | −0.52 |

The first three add up to a volume coefficient of 31.9×10⁻⁶/K, and the shears are engineering strains. The tensor's principal values are −2.8, 4.1, 30.6×10⁻⁶/K. Zero-point motion alone swells the static cell by 0.55% in volume. The heat capacity at constant pressure adds T·V·α·C·α, which is 0.0257 k per atom at 300 K.

| T (K) | γ = αBV/Cv | α along a (10⁻⁶/K) | along b | along c | α volume | Volume over the static one (%) | Cp (J/(K mol of atoms)) |
| --- | --- | --- | --- | --- | --- | --- | --- |
| 30 | 2.458 | 4.39 | −1.24 | 7.96 | 9.42 | 0.559 | 2.478 |
| 40 | 2.176 | 4.88 | −0.99 | 11.31 | 12.98 | 0.570 | 3.860 |
| 50 | 1.971 | 4.90 | −0.52 | 13.89 | 15.69 | 0.584 | 5.155 |
| 75 | 1.661 | 4.45 | 0.75 | 18.02 | 20.12 | 0.630 | 7.853 |
| 100 | 1.484 | 4.09 | 1.75 | 20.31 | 22.80 | 0.684 | 9.971 |
| 125 | 1.361 | 3.95 | 2.48 | 21.82 | 24.74 | 0.743 | 11.808 |
| 150 | 1.270 | 3.94 | 2.99 | 22.98 | 26.32 | 0.807 | 13.474 |
| 200 | 1.150 | 4.08 | 3.62 | 24.81 | 28.80 | 0.945 | 16.299 |
| 250 | 1.083 | 4.25 | 3.94 | 26.18 | 30.61 | 1.094 | 18.435 |
| 300 | 1.042 | 4.39 | 4.11 | 27.20 | 31.90 | 1.250 | 19.998 |
| 350 | 1.017 | 4.48 | 4.21 | 27.95 | 32.83 | 1.412 | 21.142 |
| 400 | 0.999 | 4.56 | 4.28 | 28.52 | 33.52 | 1.578 | 21.992 |
| 450 | 0.987 | 4.61 | 4.32 | 28.94 | 34.03 | 1.747 | 22.639 |
| 500 | 0.979 | 4.65 | 4.34 | 29.26 | 34.41 | 1.918 | 23.141 |
| 600 | 0.967 | 4.71 | 4.38 | 29.71 | 34.95 | 2.265 | 23.865 |
| 700 | 0.960 | 4.74 | 4.40 | 30.00 | 35.29 | 2.617 | 24.361 |
| 800 | 0.956 | 4.77 | 4.41 | 30.20 | 35.52 | 2.971 | 24.725 |
| 900 | 0.953 | 4.78 | 4.42 | 30.34 | 35.68 | 3.327 | 25.009 |
| 1000 | 0.951 | 4.79 | 4.42 | 30.44 | 35.80 | 3.684 | 25.241 |

Under 30 K the mesh is too coarse for the few modes that count.

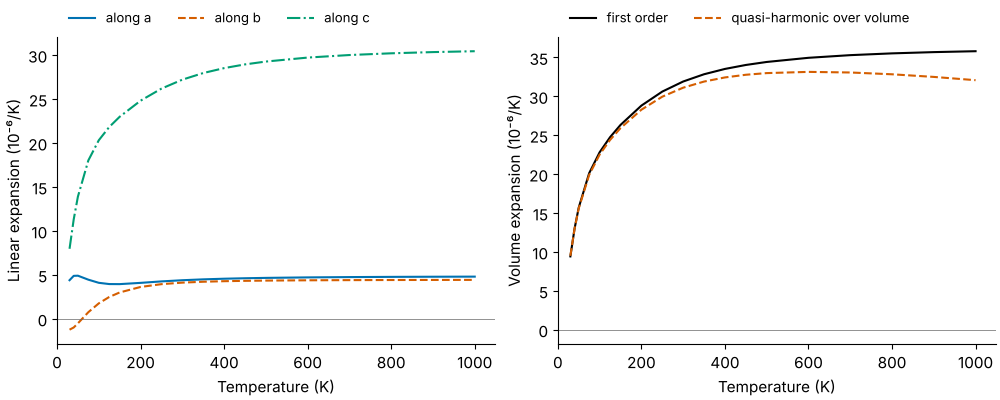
The coefficients of thermal expansion of S2, along the conventional cell's axes to first order (left) and of its volume (right). The quasi-harmonic curve ends where its least free energy leaves the volumes in the fit, or at 1,000 K.

#### The quasi-harmonic approximation over volume

At each of these volumes the cell's shape and the atoms were relaxed in the static potential, and the phonons were calculated again. Energies are in meV per atom, the static one being measured from the static minimum.

| Change (%) | Volume (Å³/atom) | Static energy | Static pressure (GPa) | Lowest mode (THz) | Mean (THz) | Phonons' free energy at 0 K | 300 K | 600 K | 900 K | In the fit |
| --- | --- | --- | --- | --- | --- | --- | --- | --- | --- | --- |
| 0.0 | 14.307 | 0.00 | 0.000 | 0.17 | 9.564 | 59.33 | 20.86 | −80.88 | −220.04 | yes |
| 1.0 | 14.450 | 0.32 | −0.708 | 0.17 | 9.508 | 58.98 | 20.06 | −82.34 | −222.19 | yes |
| 2.0 | 14.593 | 1.24 | −1.340 | 0.17 | 9.458 | 58.68 | 19.32 | −83.69 | −224.17 | yes |
| 3.5 | 14.807 | 3.60 | −2.165 | 0.17 | 9.394 | 58.28 | 18.30 | −85.57 | −226.93 | yes |
| 5.0 | 15.022 | 6.98 | −2.862 | 0.17 | 9.339 | 57.94 | 17.33 | −87.37 | −229.60 | yes |
| 7.0 | 15.308 | 12.80 | −3.618 | 0.16 | 9.257 | 57.43 | 15.59 | −90.68 | −234.51 | no |
| 9.5 | 15.666 | 21.67 | −4.295 | 0.18i | 9.203 | 57.09 | 13.90 | −93.90 | −239.26 | no |

The scan's 2 volumes below the static one aren't shown, and the fit uses 2 of them.

Modes that are imaginary or under 0.1 THz are left out of the sums, and take their entropy with them. So the fit uses the longest run of volumes round the static one in which a real lowest mode keeps a third of its frequency, the share that is left out changes by under 0.05%, the cell relaxed, and the results lie on smooth curves.

The static energy is fitted by a third-order Birch–Murnaghan curve, which gives the calculated pressures within 0.02 GPa, and the phonons' free energy by a parabola, which misses it at 300 K by at most 0.030 meV per atom. Their sum F is least at the equilibrium volume. There B = V·∂²F/∂V², α = (∂s/∂V)/B with s the entropy, and Cp = Cv + T·V·B·α².

| T (K) | Volume (Å³/atom) | B (GPa) | α volume (10⁻⁶/K) | The same to first order | Cp (J/(K mol of atoms)) |
| --- | --- | --- | --- | --- | --- |
| 0 | 14.3841 | 75.2 | 0.0 | 0.0 | 0.000 |
| 50 | 14.3894 | 74.9 | 15.6 | 15.7 | 5.195 |
| 75 | 14.3959 | 74.6 | 19.9 | 20.1 | 7.886 |
| 100 | 14.4034 | 74.4 | 22.5 | 22.8 | 10.002 |
| 125 | 14.4119 | 74.1 | 24.4 | 24.7 | 11.839 |
| 150 | 14.4209 | 73.8 | 25.9 | 26.3 | 13.506 |
| 200 | 14.4407 | 73.2 | 28.3 | 28.8 | 16.332 |
| 250 | 14.4617 | 72.7 | 29.9 | 30.6 | 18.462 |
| 300 | 14.4838 | 72.2 | 31.1 | 31.9 | 20.015 |
| 350 | 14.5065 | 71.7 | 31.9 | 32.8 | 21.147 |
| 400 | 14.5301 | 71.3 | 32.4 | 33.5 | 21.983 |
| 450 | 14.5536 | 70.8 | 32.8 | 34.0 | 22.614 |
| 500 | 14.5776 | 70.4 | 33.0 | 34.4 | 23.100 |
| 600 | 14.6260 | 69.6 | 33.1 | 34.9 | 23.788 |
| 700 | 14.6745 | 68.9 | 33.1 | 35.3 | 24.243 |
| 800 | 14.7229 | 68.3 | 32.8 | 35.5 | 24.563 |
| 900 | 14.7712 | 67.8 | 32.5 | 35.7 | 24.798 |
| 1000 | 14.8187 | 67.3 | 32.1 | 35.8 | 24.978 |

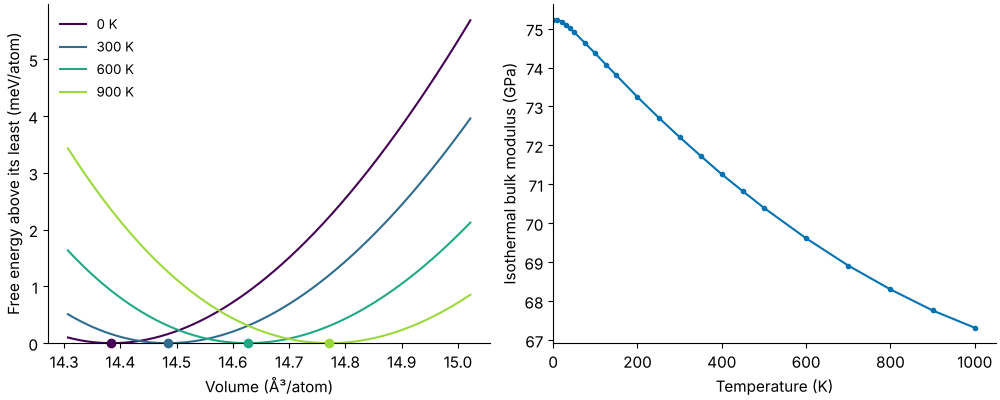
The fitted quasi-harmonic free energy of S2 against volume, each curve measured from its own lowest value, with a dot on each minimum that lies inside the range (left). The bulk modulus is the curvature at the minimum (right). Volumes below the static one aren't shown.

#### Error bars

The first-order calculation was repeated with a supercell of 160 atoms, a mesh of 10×8×8 and strains of ±1.0%. Its lowest mode is 0.09 THz. At 300 K the two runs give the following.

| Run | α along a (10⁻⁶/K) | along b | along c | α volume | γ = αBV/Cv | Static B (GPa) | Cp (J/(K mol of atoms)) | Entropy (J/(K mol of atoms)) |
| --- | --- | --- | --- | --- | --- | --- | --- | --- |
| Main | 4.39 | 4.11 | 27.20 | 31.90 | 1.04 | 75.02 | 20.00 | 24.48 |
| Repeated | 3.89 | 3.87 | 27.86 | 31.78 | 1.04 | 75.13 | 20.00 | 24.54 |

The fit over volume was repeated without an outer volume.

| Fit | B (GPa) | α volume (10⁻⁶/K) |
| --- | --- | --- |
| All volumes | 72.21 | 31.11 |
| Without the smallest | 71.56 | 31.17 |
| Without the largest | 73.07 | 30.42 |

The potential was tested against r²SCAN+rVV10 in a cell of 20 atoms of S2, at rest and with every atom moved at random by about 0.06 Å along each axis, one way and then the opposite way. The part of the forces that changes sign is harmonic, and the part that keeps its sign is anharmonic.

| Part | DFT's rms force (eV/Å) | The potential's over DFT's, by least squares | Rms miss |
| --- | --- | --- | --- |
| Harmonic | 1.7352 | 1.00 | 5% |
| Anharmonic | 0.3640 | 0.95 | 15% |

Scaling each set of constants to match DFT gives a further row. The expansion goes as the cubic constants over the square of the harmonic ones, γ as their plain ratio, B as the harmonic ones, and the entropy as −1.5R times their logarithm.

| Value | Source | Arithmetic | Change |
| --- | --- | --- | --- |
| Volume expansion, first order (10⁻⁶/K) | supercell, mesh and strain | 31.78 − 31.90 | −0.12 |
| Volume expansion, first order (10⁻⁶/K) | the two theories | 31.11 − 31.90 | −0.79 |
| Volume expansion, first order (10⁻⁶/K) | the potential against DFT | 31.90 × (1.00²/0.95 − 1) | 1.68 |
| Volume expansion, quasi-harmonic over volume (10⁻⁶/K) | the two theories | 31.90 − 31.11 | 0.79 |
| Volume expansion, quasi-harmonic over volume (10⁻⁶/K) | the fit's range | 30.42 − 31.11 | −0.69 |
| Volume expansion, quasi-harmonic over volume (10⁻⁶/K) | the potential against DFT | 31.11 × (1.00²/0.95 − 1) | 1.64 |
| Grüneisen parameter, αBV/Cv | supercell, mesh and strain | 1.04 − 1.04 | 0.00 |
| Grüneisen parameter, αBV/Cv | the two theories | −0.79 × 0.0327, which is BV/Cv in 10⁶ K | −0.03 |
| Grüneisen parameter, αBV/Cv | the potential against DFT | 1.04 × (1.00/0.95 − 1) | 0.05 |
| Cp (J/(K mol of atoms)) | supercell, mesh and strain | 20.00 − 20.00 | 0.00 |
| Cp (J/(K mol of atoms)) | the expansion's bar | 2 × 1.86/37.57 × 0.21, which is Cp − Cv; 37.57 is the sum of the principal expansions without their signs | 0.02 |
| Vibrational entropy (J/(K mol of atoms)) | supercell, mesh and strain | 24.54 − 24.48 | 0.06 |
| Vibrational entropy (J/(K mol of atoms)) | the potential against DFT | 1.5R × ln 1.00 | 0.00 |
| Static bulk modulus (GPa) | supercell, mesh and strain | 75.13 − 75.02 | 0.11 |
| Static bulk modulus (GPa) | the potential against DFT | 75.02 × (1/1.00 − 1) | 0.00 |
| Bulk modulus, quasi-harmonic over volume (GPa) | the fit's range | 73.07 − 72.21 | 0.86 |
| Bulk modulus, quasi-harmonic over volume (GPa) | the potential against DFT | 72.21 × (1/1.00 − 1) | 0.00 |

A value's bar is the root of the sum of the squares of its changes, and at least one in the last place that is printed.

### The polymorph's values

| At 300 K | Value | Error bar | The bar covers |
| --- | --- | --- | --- |
| Volume expansion, first order (10⁻⁶/K) | 31.9 | ±1.9 | supercell, mesh and strain; the two theories; the potential against DFT |
| Volume expansion, quasi-harmonic over volume (10⁻⁶/K) | 31.1 | ±1.9 | the two theories; the fit's range; the potential against DFT |
| Grüneisen parameter, αBV/Cv | 1.04 | ±0.06 | supercell, mesh and strain; the two theories; the potential against DFT |
| Cp (J/(K mol of atoms)) | 20.00 | ±0.02 | supercell, mesh and strain; the expansion's bar |
| Vibrational entropy (J/(K mol of atoms)) | 24.48 | ±0.06 | supercell, mesh and strain; the potential against DFT |
| Static bulk modulus (GPa) | 75.0 | ±0.1 | supercell, mesh and strain; the potential against DFT |
| Bulk modulus, quasi-harmonic over volume (GPa) | 72.2 | ±0.9 | the fit's range; the potential against DFT |
| Cp (J/(g K)) | 0.221 | ±0.001 | supercell, mesh and strain; the expansion's bar |
| Debye temperature of the hot limit, from the mean square frequency (K) | 705 | not calculated | nothing |

The linear expansion of S2 at 300 K, to first order and in 10⁻⁶/K, is:

| Run | Along a | Along b | Along c | Least principal value | Middle | Greatest |
| --- | --- | --- | --- | --- | --- | --- |
| Main | 4.4 | 4.1 | 27.2 | −2.8 | 4.1 | 30.6 |
| Repeated with other settings | 3.9 | 3.9 | 27.9 | −3.3 | 3.9 | 31.2 |

No bar covers anharmonicity beyond the quasi-harmonic level or the functional's error. The test against DFT enters only as overall ratios of the forces in a fixed cell, and strains nothing, so the potential's error can be far over these bars, most of all in the bulk modulus. As relaxed in the potential, S2 has only the symmetry P1 within the tolerance used, so tensors' entries that DFT's P2_1/m forbids, and small differences between its equal sites, shouldn't be trusted. This potential isn't exactly invariant under rotation, so that need not be a real distortion. No separate long-range electric term is added to the phonons, so the splitting of longitudinal from transverse optical modes is missing at Γ and rough near it. Values above room temperature assume that the phase survives.

## Thermal conductivity of the lattice of polymorph S2

The potential here is PET-MAD (pet-mad-s v1.6.0), an open one that learned r²SCAN and covers these elements. It has no spin–orbit coupling, and no bar covers that. Po is given a mass of 208.98, and the heat and damage of radioactive decay are left out.

Phonons carry heat in two ways. Each mode travels as a particle until it is scattered, which gives κ = Σ c·v·v·τ/V from its heat capacity c, group velocity v and lifetime τ. Where branches lie closer together than their widths, heat also passes between them like a wave. That second part, the coherence, comes from the terms of the Green–Kubo formula that join two different branches at one wave vector, each weighted by a Lorentzian of their difference in frequency with the sum of their widths. It is negligible in simple crystals, but its share grows with temperature, and it can dominate in large or soft cells. Both need the modes' widths, and so the cubic part of the energy.

### Polymorph S2

The structure (10 atoms in the primitive cell) is at rest in the potential, and its harmonic constants come from a supercell of 390 atoms.

#### How anharmonic it is

Six supercells were drawn at each temperature from the harmonic phonons' own distribution of displacements, with zero-point motion and without modes under 0.3 THz. The measure is the rms of the force that the harmonic constants miss, over the rms of the whole force. Perturbation theory is taken here to be rough where that passes 0.4.

| T (K) | All atoms | O | Pt | Po |
| --- | --- | --- | --- | --- |
| 100 | 0.159 | 0.150 | 0.164 | 0.188 |
| 300 | 0.205 | 0.199 | 0.206 | 0.222 |
| 600 | 0.260 | 0.257 | 0.245 | 0.290 |

#### Third-order force constants

Each atom of the primitive cell was moved by ±0.03 Å along each axis, together with each atom within 5.13 Å of it, in a supercell of 100 atoms. That took 14,904 supercells. From the force F on a third atom, Φ = −[F(+,+) − F(+,−) − F(−,+) + F(−,−)]/(4h²), where h is the step. The constants were kept for the 8,662 ordered sets of three atoms, the first in the primitive cell, that all lie within that range of one another. They should not depend on the order of the three, and averaging over the orders changed them by 0.19%. They should also sum to zero over any one atom, since moving the whole crystal costs nothing. The cut-off breaks that rule slightly, and restoring it changed them by 2.40%.

#### Widths

A mode decays into two others, or merges with one, at a rate given by the golden rule, and its width is that rate over 2π. The sum runs over a mesh of 880 wave vectors, of which 442 are distinct, with tetrahedra for the conservation of energy. Natural isotopes add a width that doesn't depend on temperature. Widths here are full widths in THz, and a lifetime is τ = 1/(2π × width). These are the optical modes at Γ. The rule fails for a mode that is wider than its frequency, and overstates the isotopes' width in a flat branch. No separate long-range electric term is added to the phonons, so the splitting of longitudinal from transverse optical modes is missing at Γ and rough near it.

| Mode | THz | Width at 100 K | 300 K | 600 K | From isotopes | Lifetime at 300 K (ps) |
| --- | --- | --- | --- | --- | --- | --- |
| 4 | 2.20 | 0.0067 | 0.0242 | 0.0507 | 0.0002 | 6.54 |
| 5 | 2.56 | 0.0079 | 0.0313 | 0.0674 | 0.0000 | 5.07 |
| 6 | 3.05 | 0.0057 | 0.0233 | 0.0503 | 0.0001 | 6.79 |
| 7 | 3.16 | 0.0085 | 0.0299 | 0.0611 | 0.0000 | 5.33 |
| 8 | 3.89 | 0.0104 | 0.0336 | 0.0686 | 0.0000 | 4.74 |
| 9 | 4.59 | 0.0104 | 0.0401 | 0.0841 | 0.0002 | 3.95 |
| 10 | 4.61 | 0.0105 | 0.0382 | 0.0800 | 0.0004 | 4.12 |
| 11 | 5.30 | 0.0073 | 0.0286 | 0.0622 | 0.0002 | 5.53 |
| 12 | 5.58 | 0.0308 | 0.0879 | 0.1763 | 0.0000 | 1.81 |
| 13 | 6.27 | 0.0151 | 0.0545 | 0.1135 | 0.0002 | 2.91 |
| 14 | 6.35 | 0.0193 | 0.0640 | 0.1316 | 0.0007 | 2.46 |
| 15 | 6.65 | 0.0208 | 0.0659 | 0.1348 | 0.0003 | 2.40 |
| 16 | 8.26 | 0.0171 | 0.0587 | 0.1216 | 0.0008 | 2.67 |
| 17 | 10.67 | 0.0295 | 0.1006 | 0.2083 | 0.0017 | 1.56 |
| 18 | 12.10 | 0.0539 | 0.1812 | 0.3739 | 0.0012 | 0.873 |
| 19 | 13.93 | 0.0792 | 0.2067 | 0.4113 | 0.0012 | 0.766 |
| 20 | 14.11 | 0.1024 | 0.2546 | 0.5011 | 0.0017 | 0.621 |
| 21 | 14.25 | 0.0980 | 0.2396 | 0.4709 | 0.0008 | 0.662 |
| 22 | 14.50 | 0.0363 | 0.1262 | 0.2601 | 0.0083 | 1.18 |
| 23 | 15.32 | 0.0652 | 0.1651 | 0.3247 | 0.0012 | 0.957 |
| 24 | 15.63 | 0.0705 | 0.2656 | 0.5581 | 0.0039 | 0.590 |
| 25 | 15.84 | 0.0622 | 0.2269 | 0.4744 | 0.0015 | 0.697 |
| 26 | 16.00 | 0.0344 | 0.0893 | 0.1756 | 0.0021 | 1.74 |
| 27 | 16.61 | 0.0779 | 0.1759 | 0.3370 | 0.0109 | 0.852 |
| 28 | 17.72 | 0.1092 | 0.2962 | 0.5897 | 0.0037 | 0.531 |
| 29 | 20.00 | 0.1229 | 0.2530 | 0.4732 | 0.0142 | 0.596 |
| 30 | 20.63 | 0.1592 | 0.3092 | 0.5711 | 0.0000 | 0.515 |

Over the whole mesh at 300 K, with the branches numbered by frequency and the means weighted by heat capacity:

| Branch | Mean THz | Heat capacity (kJ/(m³ K)) | Mean speed (km/s) | Mean width (THz) | Particle conductivity (mW/(m K)) |
| --- | --- | --- | --- | --- | --- |
| 1 | 1.28 | 96.0 | 1.306 | 0.0140 | 1163.7 |
| 2 | 1.52 | 95.9 | 1.345 | 0.0152 | 1570.3 |
| 3 | 1.99 | 95.6 | 1.640 | 0.0179 | 1725.5 |
| 4 | 2.29 | 95.4 | 0.900 | 0.0219 | 290.1 |
| 5 | 2.70 | 95.0 | 0.988 | 0.0288 | 229.8 |
| 6 | 2.89 | 94.8 | 0.733 | 0.0292 | 118.7 |
| 7 | 3.34 | 94.2 | 0.975 | 0.0319 | 202.7 |
| 8 | 3.86 | 93.5 | 0.937 | 0.0395 | 167.8 |
| 9 | 4.28 | 92.8 | 0.980 | 0.0379 | 158.8 |
| 10 | 4.54 | 92.4 | 0.851 | 0.0403 | 118.0 |
| 11 | 5.09 | 91.3 | 1.081 | 0.0467 | 161.6 |
| 12 | 5.65 | 90.2 | 1.061 | 0.0537 | 128.6 |
| 13 | 6.06 | 89.3 | 0.686 | 0.0521 | 53.4 |
| 14 | 6.38 | 88.5 | 0.872 | 0.0580 | 73.2 |
| 15 | 7.39 | 86.0 | 1.135 | 0.0673 | 104.3 |
| 16 | 8.20 | 83.8 | 1.000 | 0.0716 | 71.6 |
| 17 | 10.46 | 76.8 | 1.657 | 0.1495 | 86.8 |
| 18 | 11.83 | 72.2 | 1.948 | 0.1796 | 90.8 |
| 19 | 13.74 | 65.5 | 1.294 | 0.1754 | 42.6 |
| 20 | 14.16 | 64.0 | 0.927 | 0.1711 | 20.1 |
| 21 | 14.70 | 62.1 | 1.098 | 0.1720 | 28.6 |
| 22 | 15.01 | 60.9 | 1.364 | 0.1615 | 47.9 |
| 23 | 15.47 | 59.3 | 1.140 | 0.1616 | 32.2 |
| 24 | 15.94 | 57.6 | 1.129 | 0.2038 | 25.5 |
| 25 | 16.51 | 55.6 | 1.137 | 0.2015 | 25.5 |
| 26 | 16.67 | 55.0 | 1.034 | 0.1772 | 27.6 |
| 27 | 17.26 | 53.0 | 1.664 | 0.2523 | 36.3 |
| 28 | 17.90 | 50.8 | 1.328 | 0.3510 | 16.3 |
| 29 | 19.74 | 44.6 | 1.175 | 0.2490 | 16.0 |
| 30 | 19.98 | 43.8 | 1.178 | 0.2800 | 14.4 |

The heat capacity comes to 2.30 MJ/(m³ K), and the last column to 6.85 W/(m K). The mean mode moves at 1.13 km/s and has a width of 0.096 THz, against a mean spacing between branches of 20.62/30 = 0.69 THz. Weighted by the particle conductivity, the median speed is 2.03 km/s, the median lifetime 12 ps and the median mean free path 25 nm.

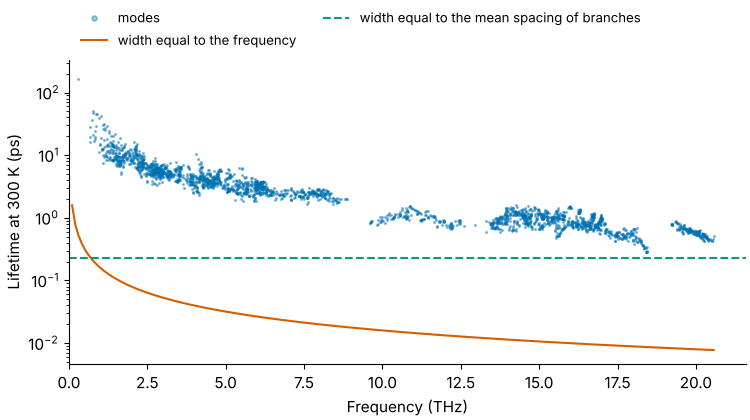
The lifetimes at 300 K of 2,500 modes of S2, picked at random from the mesh's distinct wave vectors. Modes below the dashed line overlap their neighbours, as do some above it where branches crowd. Below the solid line a mode would hardly oscillate, and none of those drawn lies there.

#### The conductivity

Conductivities are in W/(m K). x, y and z are the Cartesian axes in which the conventional cell's unit vectors are a = (1.000, 0.000, −0.001), b = (0.000, 1.000, 0.000), c = (−0.156, 0.000, 0.988).

| T (K) | xx | yy | zz | yz | xz | xy | Mean as particles | Mean between branches | Mean in total | Width ÷ frequency, capped at 100%, mean by heat capacity |
| --- | --- | --- | --- | --- | --- | --- | --- | --- | --- | --- |
| 50 | 41.370 | 34.709 | 64.130 | 0.539 | 38.851 | 1.134 | 46.596 | 0.140 | 46.736 | 0.1% |
| 100 | 18.181 | 17.662 | 28.157 | 0.202 | 17.166 | 0.416 | 21.033 | 0.300 | 21.333 | 0.3% |
| 150 | 11.775 | 12.448 | 18.277 | 0.122 | 11.144 | 0.252 | 13.818 | 0.348 | 14.166 | 0.5% |
| 200 | 8.735 | 9.699 | 13.588 | 0.086 | 8.289 | 0.179 | 10.308 | 0.366 | 10.674 | 0.7% |
| 300 | 5.815 | 6.788 | 9.077 | 0.053 | 5.546 | 0.112 | 6.849 | 0.378 | 7.227 | 1.1% |
| 400 | 4.404 | 5.259 | 6.890 | 0.038 | 4.216 | 0.082 | 5.135 | 0.383 | 5.518 | 1.5% |
| 500 | 3.573 | 4.317 | 5.597 | 0.030 | 3.429 | 0.064 | 4.109 | 0.386 | 4.496 | 1.8% |
| 600 | 3.025 | 3.679 | 4.744 | 0.024 | 2.908 | 0.053 | 3.426 | 0.390 | 3.816 | 2.2% |
| 750 | 2.482 | 3.037 | 3.897 | 0.019 | 2.390 | 0.042 | 2.742 | 0.397 | 3.139 | 2.8% |
| 900 | 2.124 | 2.607 | 3.336 | 0.015 | 2.045 | 0.034 | 2.285 | 0.403 | 2.689 | 3.4% |

At 300 K the principal values are 1.66, 6.79 and 13.2, and the terms between branches give 5% of the mean. From 300 to 600 K the mean goes as T to the power −0.92, where particles with a classical heat capacity would give −1. The value at 50 K hangs on few modes, and is the least sure.

With the heat capacity C, the mean conductivity gives the diffusivity κ/C, which sets how fast a change of temperature spreads, and the effusivity √(κC), which sets how much heat a surface takes up.

| T (K) | κ (W/(m K)) | C (MJ/(m³ K)) | Diffusivity (mm²/s) | Effusivity (W √s/(m² K)) |
| --- | --- | --- | --- | --- |
| 100 | 21.3 | 1.15 | 18.5 | 4960 |
| 300 | 7.23 | 2.30 | 3.15 | 4070 |
| 600 | 3.82 | 2.71 | 1.41 | 3220 |

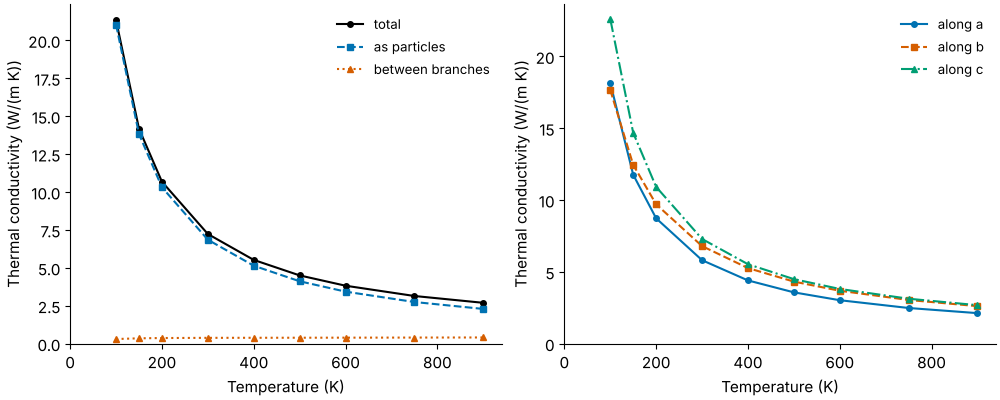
The lattice's thermal conductivity of S2, from the first run (on a mesh, with Lorentzian lines), as the mean over directions with its two parts (left), and in total along the conventional cell's axes (right).

#### Which phonons carry it

| Frequency (THz) | Particle conductivity at 300 K (mW/(m K)) |
| --- | --- |
| 0.00 to 1.03 | 1552.8 |
| 1.03 to 2.06 | 2522.4 |
| 2.06 to 3.09 | 1030.4 |
| 3.09 to 4.13 | 383.6 |
| 4.13 to 5.16 | 387.4 |
| 5.16 to 6.19 | 218.4 |
| 6.19 to 7.22 | 99.4 |
| 7.22 to 8.25 | 113.6 |
| 8.25 to 9.28 | 30.0 |
| 9.28 to 10.32 | 27.1 |
| 10.32 to 11.35 | 77.1 |
| 11.35 to 12.38 | 55.1 |
| 12.38 to 13.41 | 25.3 |
| 13.41 to 14.44 | 55.5 |
| 14.44 to 15.47 | 95.6 |
| 15.47 to 16.51 | 68.2 |
| 16.51 to 17.54 | 51.8 |
| 17.54 to 18.57 | 24.6 |
| 18.57 to 19.60 | 9.4 |
| 19.60 to 20.63 | 21.0 |

| Mean free path up to (nm) | Share of the particle conductivity |
| --- | --- |
| 0.96 | 1.1% |
| 1.9 | 5.3% |
| 3.9 | 13.9% |
| 7.7 | 26.1% |
| 15 | 39.9% |
| 31 | 56.0% |
| 62 | 73.1% |
| 124 | 86.1% |
| 247 | 93.0% |

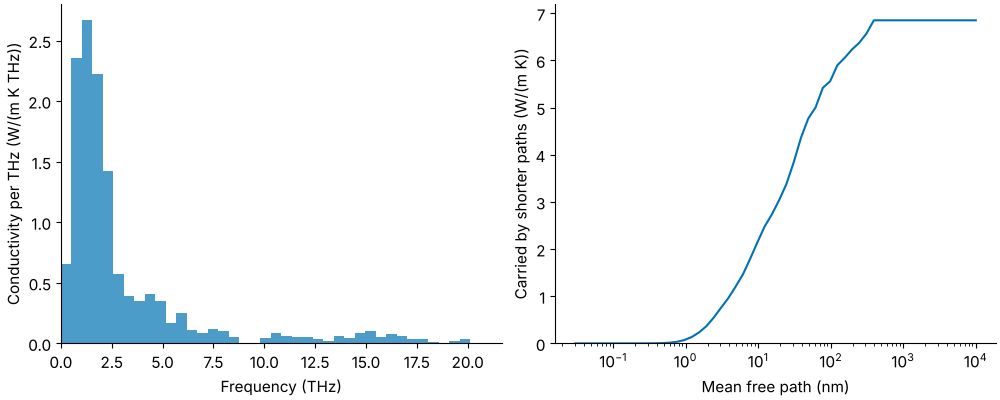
Which phonons of S2 carry the particle part of the conductivity at 300 K, by frequency (left) and accumulated over mean free path (right). Half of it comes from under 1.7 THz, and half from paths shorter than 25 nm.

Walls a distance L apart add a rate of about v/L to each mode. This is the mean conductivity with them, taking the terms between branches as unchanged, beside that of an isotopically pure crystal.

| T (K) | Large crystal | L = 10 nm | L = 30 nm | L = 100 nm | L = 1,000 nm | No isotopes |
| --- | --- | --- | --- | --- | --- | --- |
| 100 | 21.3 | 3.05 | 5.88 | 10.2 | 17.9 | 21.5 |
| 300 | 7.23 | 2.86 | 4.13 | 5.44 | 6.88 | 7.25 |
| 600 | 3.82 | 2.11 | 2.73 | 3.26 | 3.73 | 3.82 |

#### Convergence

At 300 K, as means over directions in W/(m K):

| Run | Wave vectors | Range of the constants (Å) | As particles | Between branches | Total |
| --- | --- | --- | --- | --- | --- |
| Main | 880 | 5.13 | 6.849 | 0.378 | 7.227 |
| Coarser mesh | 336 | 5.13 | 6.480 | 0.501 | 6.980 |
| Coarser mesh and shorter range | 336 | 4.17 | 6.205 | 0.497 | 6.701 |

The bar below also uses the test against r²SCAN+rVV10 that was made for the thermal expansion, in which the potential's harmonic forces were 1.00 times DFT's, and its anharmonic ones 0.95 times.

The runs' differences give an error bar on the mean at 300 K. Where the finer mesh gives more, what a mesh misses is taken to go as its spacing. The particle part goes as the harmonic constants to the power 3.5, over the square of the cubic ones, and the coherence roughly as the root of the harmonic ones. Scaling each set to match DFT's forces gives the last two rows.

| Source | Arithmetic | Change (W/(m K)) |
| --- | --- | --- |
| Mesh, carried on to an endless one | (7.227 − 6.980)/(∛(880/336) − 1) | 0.653 |
| Range of the constants | 6.701 − 6.980 | −0.279 |
| The potential against DFT, in the particle part | 6.849 × (0.95²/1.00^3.5 − 1) | −0.668 |
| The potential against DFT, in the coherence | 0.378 × (1/√1.00 − 1) | 0.000 |

The root of the sum of their squares is 0.975 W/(m K).

A finite mesh misses the longest sound waves, and relaxation times treat collisions that keep the crystal momentum as if they resisted the flow. Both tend to make the value too low, and leaving out four-phonon scattering and defects makes it too high.

### The polymorph's values

At 300 K the mean is 7.2 ± 1.0 W/(m K). That bar is the mean's alone, and covers the mesh and the range of the third-order constants, and the potential's difference from DFT. It doesn't cover the harmonic supercell's size, four-phonon scattering, the shift of frequencies with temperature or defects, which may matter more.

At 300 K S2 conducts 5.81, 6.79 and 7.28 W/(m K) along its conventional axes a, b and c. Half of its particle part comes from mean free paths under 25 nm, and grains of 30 nm would bring the mean down to 4.13 W/(m K).

A screw axis or glide plane pairs bands on the zone's faces. Where the mesh has points there, their heat can be counted as coherence, so that share may be too high and the particle part too low. The total is hardly affected, but the figures for grains and free paths rest on the particle part. As relaxed in the potential, S2 has only the symmetry P1 within the tolerance used, so tensors' entries that DFT's P2_1/m forbids, and small differences between its equal sites, shouldn't be trusted. This potential isn't exactly invariant under rotation, so that need not be a real distortion. No separate long-range electric term is added to the phonons, so the splitting of longitudinal from transverse optical modes is missing at Γ and rough near it. The values are for a perfect crystal, and assume that the phase survives at each temperature.



Further known sources of error: the mesh of k-points or wave vectors.

## Powder patterns and thermal motion of polymorph S2

DFT here is VASP in r²SCAN+rVV10.

The potential here is PET-MAD (pet-mad-s v1.6.0), an open one that learned r²SCAN and covers these elements. It has no spin–orbit coupling, and no bar covers that. Po is given a mass of 208.98, and the heat and damage of radioactive decay are left out.

A powder pattern is how a laboratory would recognise the phase. The lines' places follow from the cell by Bragg's law, λ = 2d sin θ, and their strengths from the structure factor F = Σ f·exp(−2π² g·U·g)·exp(2πi g·r), summed over the atoms. Here g is the reciprocal vector of length 1/d, r an atom's place, U its tensor of mean square displacements, and f its scattering strength. For X-rays f starts at the atomic number and falls with sin θ/λ, and for neutrons it's a fixed length, which doesn't grow with the atomic number. Both come from standard tables for neutral, natural atoms. The wavelength is set to λ = 1.5406 Å (copper Kα₁) throughout.

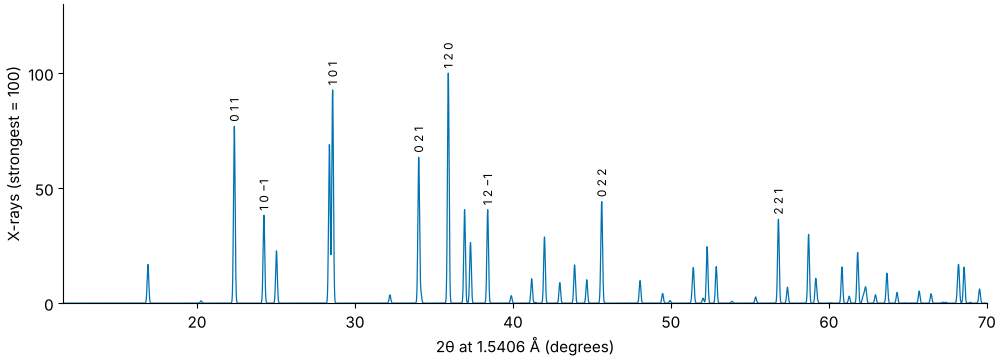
The calculated powder pattern of S2, for X-rays. Lines are given a full width of 0.12°, and some strong peaks are labelled, in the conventional cell of S2, by the reflection that adds the most at their top.

### Polymorph S2

DFT's static cell, in P2_1/m, has a = 4.433, b = 6.078 and c = 5.260 Å, with α = 90.0°, β = 99.0° and γ = 90.0°. The thermal strain comes from PET-MAD's phonons in twelve strained cells. To first order it is the elastic compliance times Σ E·γ/V, where E is a mode's energy with its zero-point part, γ its Grüneisen tensor and V the volume. At 300 K that gives 0.16%, 0.14% and 1.06% along a, b and c. The cell then has a = 4.440, b = 6.086 and c = 5.315 Å, with α = 90.0°, β = 99.4° and γ = 90.0°, which is 1.3% larger in volume. The fractional coordinates are left as DFT's.

#### Thermal motion

An atom of mass m has U = Σ E·e·e*/(m·ω²), averaged over the mesh's wave vectors and summed over the branches, where E is a mode's energy with its zero-point part and e the atom's part of its eigenvector. These come from PET-MAD's harmonic phonons, on a mesh of 14×12×10. A finite mesh misses a little of the longest waves' motion. At 300 K the distinct sites have the following, in Å², with B = 8π²U for the mean.

| Element and Wyckoff letter | x | y | z | Least U | Middle | Greatest | Mean U | B |
| --- | --- | --- | --- | --- | --- | --- | --- | --- |
| O f | 0.2565 | 0.4932 | 0.8481 | 0.0048 | 0.0072 | 0.0168 | 0.0096 | 0.76 |
| O e | 0.2830 | 0.2502 | 0.4471 | 0.0065 | 0.0079 | 0.0102 | 0.0082 | 0.65 |
| Pt c | 0.0000 | 0.0002 | 0.5000 | 0.0036 | 0.0054 | 0.0099 | 0.0063 | 0.50 |
| Po e | 0.6049 | 0.2502 | 0.8363 | 0.0047 | 0.0057 | 0.0079 | 0.0061 | 0.48 |

| T (K) | Mean U of O | Mean U of Pt | Mean U of Po |
| --- | --- | --- | --- |
| 0 | 0.0032 | 0.0009 | 0.0009 |
| 100 | 0.0045 | 0.0023 | 0.0022 |
| 200 | 0.0067 | 0.0043 | 0.0041 |
| 300 | 0.0091 | 0.0063 | 0.0061 |
| 400 | 0.0118 | 0.0084 | 0.0081 |
| 600 | 0.0171 | 0.0125 | 0.0122 |
| 900 | 0.0254 | 0.0187 | 0.0182 |

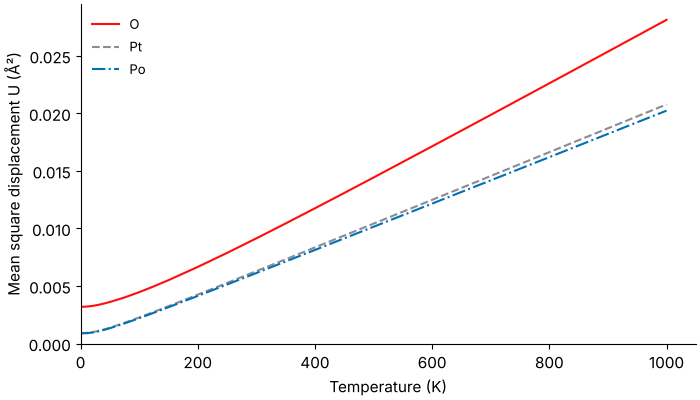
The harmonic mean square displacement along one direction in S2, averaged over directions and over each element's atoms. What remains at 0 K is zero-point motion.

#### The strongest X-ray line, worked through

For 1 2 0, d = 2.4990 Å, so 2θ = 35.91° and sin θ/λ = 0.2001 per Å. Each element's sum is over its atoms in the calculated cell of 10, and holds their phases and thermal factors.

| Element | f (electrons) | Sum, real part | Imaginary part |
| --- | --- | --- | --- |
| O | 5.62 | 0.239 | 0.001 |
| Pt | 66.27 | 1.965 | 0.005 |
| Po | 70.83 | 1.552 | 0.004 |

Adding f times each sum gives |F| = 241.5 electrons. The line's strength is |F|² times the number of equivalent reflections, 4, times the Lorentz and polarisation factor (1 + cos²2θ)/(sin²θ·cos θ) = 18.3.

#### Lines

From 2θ = 3.1° to 70°, 51 distinct reflections reach 1% of the strongest for X-rays. Reflections that overlap are listed apart.

| h k l | d (Å) | 2θ (°) | Equivalents | X-ray F (electrons) | X-ray strength (strongest = 100) |
| --- | --- | --- | --- | --- | --- |
| 0 0 1 | 5.2440 | 16.89 | 2 | 63.2 | 16.8 |
| 0 1 1 | 3.9729 | 22.36 | 4 | 127.7 | 76.8 |
| 1 0 −1 | 3.6696 | 24.23 | 2 | 138.5 | 38.2 |
| 1 1 0 | 3.5550 | 25.03 | 4 | 78.2 | 22.7 |
| 1 1 −1 | 3.1424 | 28.38 | 4 | 155.4 | 68.9 |
| 1 0 1 | 3.1203 | 28.58 | 2 | 256.9 | 92.7 |
| 1 1 1 | 2.7766 | 32.21 | 4 | 40.7 | 3.6 |
| 0 2 1 | 2.6321 | 34.03 | 4 | 181.1 | 63.3 |
| 0 0 2 | 2.6220 | 34.17 | 2 | 67.3 | 4.3 |
| 1 2 0 | 2.4990 | 35.91 | 4 | 241.5 | 100.0 |
| 1 0 −2 | 2.4316 | 36.94 | 2 | 224.7 | 40.7 |
| 0 1 2 | 2.4081 | 37.31 | 4 | 129.3 | 26.4 |
| 1 2 −1 | 2.3423 | 38.40 | 4 | 165.6 | 40.6 |
| 1 1 −2 | 2.2580 | 39.89 | 4 | 49.0 | 3.3 |
| 2 0 0 | 2.1901 | 41.18 | 2 | 129.3 | 10.6 |
| 2 0 −1 | 2.1497 | 42.00 | 2 | 217.9 | 28.8 |
| 1 0 2 | 2.1034 | 42.97 | 2 | 124.5 | 8.9 |
| 2 1 0 | 2.0606 | 43.90 | 4 | 123.1 | 16.6 |
| 2 1 −1 | 2.0269 | 44.67 | 4 | 98.2 | 10.2 |
| 1 1 2 | 1.9880 | 45.59 | 4 | 136.3 | 18.7 |
| 0 2 2 | 1.9864 | 45.63 | 4 | 168.0 | 28.4 |
| 0 3 1 | 1.8922 | 48.05 | 4 | 104.6 | 9.8 |
| 1 3 0 | 1.8408 | 49.47 | 4 | 71.0 | 4.2 |
| 2 1 1 | 1.8248 | 49.94 | 4 | 37.5 | 1.2 |
| 2 2 0 | 1.7775 | 51.36 | 4 | 75.8 | 4.4 |
| 1 3 −1 | 1.7754 | 51.43 | 4 | 131.6 | 13.3 |
| 2 2 −1 | 1.7557 | 52.05 | 4 | 41.6 | 1.3 |
| 0 0 3 | 1.7480 | 52.29 | 2 | 257.8 | 24.5 |
| 1 2 2 | 1.7303 | 52.87 | 4 | 148.6 | 15.9 |
| 1 1 −3 | 1.6581 | 55.37 | 4 | 64.5 | 2.7 |
| 2 2 1 | 1.6194 | 56.81 | 4 | 244.2 | 36.5 |
| 0 3 2 | 1.6046 | 57.38 | 4 | 107.7 | 6.9 |
| 2 2 −2 | 1.5712 | 58.72 | 4 | 229.4 | 29.9 |
| 2 0 2 | 1.5602 | 59.17 | 2 | 195.3 | 10.6 |
| 1 3 −2 | 1.5577 | 59.28 | 4 | 43.6 | 1.1 |
| 0 4 0 | 1.5216 | 60.83 | 2 | 245.0 | 15.7 |
| 2 1 2 | 1.5113 | 61.29 | 4 | 76.5 | 3.0 |
| 1 2 −3 | 1.4995 | 61.82 | 4 | 208.7 | 22.0 |
| 1 1 3 | 1.4923 | 62.16 | 4 | 70.8 | 2.5 |
| 2 0 −3 | 1.4900 | 62.26 | 2 | 123.5 | 3.8 |
| 2 3 0 | 1.4882 | 62.34 | 4 | 108.4 | 5.8 |
| 2 3 −1 | 1.4753 | 62.95 | 4 | 87.0 | 3.7 |
| 1 3 2 | 1.4602 | 63.68 | 4 | 119.6 | 6.8 |
| 3 0 0 | 1.4601 | 63.68 | 2 | 155.4 | 5.7 |
| 2 1 −3 | 1.4472 | 64.32 | 4 | 100.2 | 4.7 |
| 3 1 0 | 1.4197 | 65.72 | 4 | 108.6 | 5.2 |
| 1 4 −1 | 1.4055 | 66.47 | 4 | 97.1 | 4.1 |
| 3 0 −2 | 1.3747 | 68.16 | 2 | 182.5 | 6.8 |
| 1 2 3 | 1.3735 | 68.22 | 4 | 178.9 | 13.1 |
| 1 4 1 | 1.3676 | 68.56 | 4 | 196.9 | 15.7 |
| 3 0 1 | 1.3507 | 69.54 | 2 | 176.8 | 6.1 |

### Limits

Texture, absorption, anomalous scattering and diffuse scattering are left out. As relaxed in the potential, S2 has only the symmetry P1 within the tolerance used, so tensors' entries that DFT's P2_1/m forbids, and small differences between its equal sites, shouldn't be trusted. This potential isn't exactly invariant under rotation, so that need not be a real distortion. No separate long-range electric term is added to the phonons, so the splitting of longitudinal from transverse optical modes is missing at Γ and rough near it. No neutron scattering length is tabulated for Po in pymatgen, so there is no neutron pattern.

## Local structure and the atoms' vibrations of polymorph S2

The potential here is PET-MAD (pet-mad-s v1.6.0), an open one that learned r²SCAN and covers these elements. It has no spin–orbit coupling, and no bar covers that. Po is given a mass of 208.98, and the heat and damage of radioactive decay are left out.

Total scattering and X-ray absorption fine structure see distances between atoms, blurred by vibration. Neighbours tend to move together, so the blur is less than their separate motions would give. For two atoms joined by the unit vector d, the mean square relative displacement is σ² = d·U₁·d + d·U₂·d − 2⟨(d·u₁)(d·u₂)⟩, where U is an atom's own mean square displacement and the last term is summed over all the phonons with their phases.

### Polymorph S2

The phonons are PET-MAD's, from a supercell of 390 atoms and a mesh of 14×12×10 wave vectors. Distances are those of its static structure, with no thermal expansion.

#### Near contacts

Each row is a set of contacts that symmetry makes equal, in the first shell of its two elements. Two elements are listed if their shortest distance is within 1.25 times the larger of their nearest-neighbour distances. A shell ends at the widest gap in their distances that begins within 1.35 times the shortest. σ² is in Å². The last column is the share of the two atoms' separate motion at 300 K that their moving together removes.

| Pair | Length (Å) | In the primitive cell | σ² at 20 K | σ² at 100 K | σ² at 200 K | σ² at 300 K | σ² at 450 K | σ² at 600 K | Correlation |
| --- | --- | --- | --- | --- | --- | --- | --- | --- | --- |
| Pt–O | 1.990 | 1 | 0.0020 | 0.0020 | 0.0021 | 0.0024 | 0.0030 | 0.0037 | 73% |
| Pt–O | 1.991 | 1 | 0.0020 | 0.0020 | 0.0021 | 0.0024 | 0.0030 | 0.0037 | 73% |
| Pt–O | 1.994 | 1 | 0.0020 | 0.0020 | 0.0022 | 0.0024 | 0.0030 | 0.0037 | 73% |
| Pt–O | 1.995 | 1 | 0.0020 | 0.0020 | 0.0022 | 0.0024 | 0.0030 | 0.0037 | 73% |
| Pt–O | 2.017 | 1 | 0.0022 | 0.0023 | 0.0024 | 0.0028 | 0.0035 | 0.0043 | 82% |
| Pt–O | 2.017 | 1 | 0.0023 | 0.0023 | 0.0024 | 0.0028 | 0.0035 | 0.0044 | 82% |
| Pt–O | 2.018 | 1 | 0.0023 | 0.0023 | 0.0024 | 0.0028 | 0.0035 | 0.0044 | 82% |
| Pt–O | 2.019 | 1 | 0.0023 | 0.0023 | 0.0025 | 0.0028 | 0.0036 | 0.0044 | 82% |
| Po–O | 2.158 | 1 | 0.0025 | 0.0026 | 0.0030 | 0.0036 | 0.0048 | 0.0060 | 73% |
| Po–O | 2.160 | 1 | 0.0025 | 0.0026 | 0.0030 | 0.0036 | 0.0048 | 0.0060 | 73% |
| Po–O | 2.162 | 1 | 0.0025 | 0.0026 | 0.0030 | 0.0037 | 0.0048 | 0.0061 | 73% |
| Po–O | 2.163 | 1 | 0.0025 | 0.0026 | 0.0030 | 0.0037 | 0.0049 | 0.0061 | 72% |
| Po–O | 2.293 | 1 | 0.0027 | 0.0031 | 0.0041 | 0.0053 | 0.0072 | 0.0093 | 55% |
| Po–O | 2.297 | 1 | 0.0031 | 0.0033 | 0.0040 | 0.0051 | 0.0069 | 0.0089 | 55% |
| Po–O | 2.298 | 1 | 0.0027 | 0.0031 | 0.0041 | 0.0053 | 0.0073 | 0.0094 | 55% |
| Po–O | 2.303 | 1 | 0.0027 | 0.0032 | 0.0042 | 0.0054 | 0.0075 | 0.0096 | 54% |
| Po–O | 2.306 | 1 | 0.0027 | 0.0032 | 0.0042 | 0.0054 | 0.0074 | 0.0096 | 54% |
| Po–O | 2.308 | 1 | 0.0031 | 0.0033 | 0.0041 | 0.0052 | 0.0071 | 0.0091 | 54% |

Where a shell is narrow, a measurement sees its thermal σ² and the static variance of its lengths added together. By kind, and split at any gap of over 0.2 Å, these are:

| Pair | Contacts in the primitive cell | Mean length (Å) | Static variance (Å²) | Thermal σ² at 20 K (Å²) | At 300 K | Range of lengths (Å) | Range of σ² at 300 K |
| --- | --- | --- | --- | --- | --- | --- | --- |
| Pt–O | 8 | 2.005 | 0.0002 | 0.0021 | 0.0026 | 1.990 to 2.019 | 0.0024 to 0.0028 |
| Po–O | 10 | 2.245 | 0.0047 | 0.0027 | 0.0046 | 2.158 to 2.308 | 0.0036 to 0.0054 |

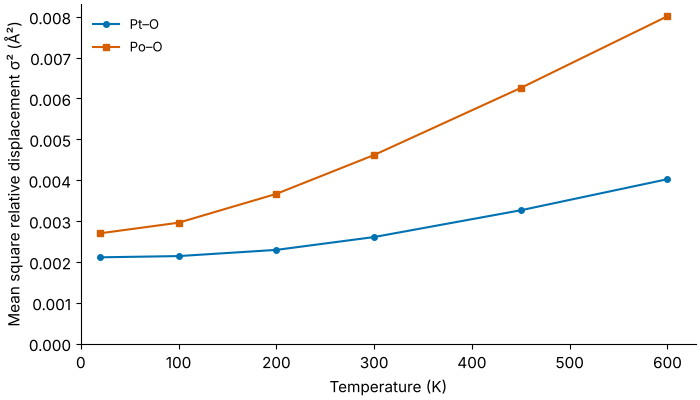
The mean σ² of each kind of near contact in S2. A stiff bond has a small value that rises slowly.

#### Pair distribution

Every pair within 13.5 Å adds a Gaussian of variance σ² at its distance. With ρᵢⱼ(r) the pairs of two elements per Å and per atom, each counted from both of its atoms, ρ the atoms per Å³ and w an element's weight, G(r) = Σ wᵢ·wⱼ·ρᵢⱼ(r)/(⟨w⟩²·r) − 4πr·ρ. Here ρ = 1/14.307. For X-rays w is taken as the atomic number. At 300 K, in 1/Å²:

| r (Å) | X-rays |
| --- | --- |
| 1.20 | −1.05 |
| 1.30 | −1.14 |
| 1.40 | −1.23 |
| 1.50 | −1.32 |
| 1.60 | −1.41 |
| 1.70 | −1.49 |
| 1.80 | −1.58 |
| 1.90 | −1.29 |
| 2.00 | 1.01 |
| 2.10 | −0.56 |
| 2.20 | −0.43 |
| 2.30 | −0.55 |
| 2.40 | −1.56 |
| 2.50 | −2.08 |
| 2.60 | −2.20 |
| 2.70 | −2.34 |
| 2.80 | −2.33 |
| 2.90 | −1.19 |
| 3.00 | 3.24 |
| 3.10 | 4.13 |
| 3.20 | 0.78 |
| 3.30 | 3.77 |
| 3.40 | 3.41 |
| 3.50 | −1.64 |
| 3.60 | −0.75 |
| 3.70 | 2.11 |
| 3.80 | −1.09 |
| 3.90 | 0.26 |
| 4.00 | 2.50 |
| 4.10 | −1.43 |
| 4.20 | −3.28 |
| 4.30 | −3.34 |
| 4.40 | −2.10 |
| 4.50 | 0.25 |
| 4.60 | 1.06 |
| 4.70 | −0.49 |
| 4.80 | −0.28 |
| 4.90 | 1.37 |
| 5.00 | 1.88 |
| 5.10 | 1.51 |
| 5.20 | 1.47 |
| 5.30 | 1.90 |
| 5.40 | 2.81 |
| 5.50 | 1.85 |
| 5.60 | −1.83 |
| 5.70 | −3.40 |
| 5.80 | −1.38 |
| 5.90 | 0.43 |
| 6.00 | 0.71 |
| 6.10 | 0.68 |
| 6.20 | −1.37 |
| 6.30 | −1.12 |
| 6.40 | −0.51 |
| 6.50 | −1.62 |
| 6.60 | −0.66 |
| 6.70 | −0.51 |
| 6.80 | −2.48 |
| 6.90 | −2.18 |
| 7.00 | 1.55 |
| 7.10 | 2.46 |
| 7.20 | −0.14 |
| 7.30 | −1.08 |
| 7.40 | 0.52 |
| 7.50 | 1.93 |
| 7.60 | 1.79 |
| 7.70 | −0.38 |
| 7.80 | −2.12 |
| 7.90 | −0.52 |
| 8.00 | 2.35 |

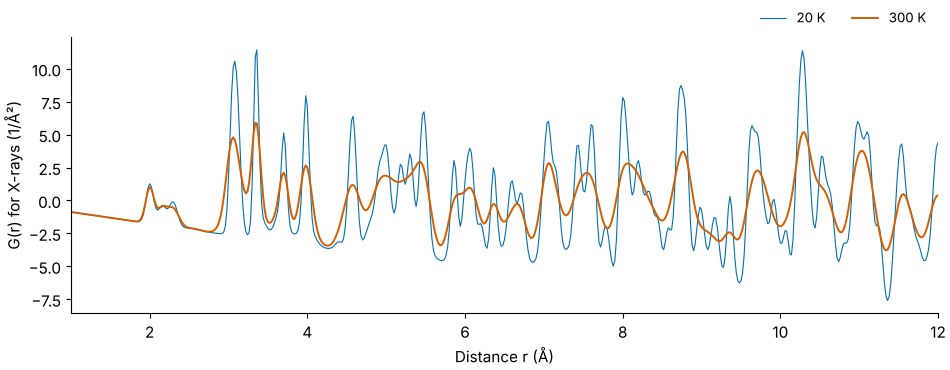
The reduced pair distribution function of S2 at 20 and 300 K, weighted for X-rays. The peaks' widths come from harmonic vibration alone, with no instrument's blur.

#### Kinetic energies and isotopes

An atom's kinetic energy K is half of its share of every mode's energy, and its mean force constant is its mass times its mean square angular frequency. K exceeds the classical 3kT/2 by an amount that, when hot, goes as the force constant over the mass, so among one element's sites the stiffest draws the heavy isotopes most. Modes too soft to count elsewhere are given their classical energy here. For a nominal isotope one unit heavier than the element's mean mass m, whether or not it has one, ln β = (K/kT − 3/2)/(m + 1), to first order in the mass. For the first site below at 300 K that is (53.479/25.852 − 1.5)/(16.00 + 1) = 33.45×10⁻³. Between two phases at equilibrium the difference of their 1000 ln β is the vibrational part of the fractionation, per thousand. In the heaviest elements the nucleus's size matters more.

| Element | Atoms | Nearest neighbour (Å) | K at 20 K (meV) | K at 300 K | K at 600 K | Force constant (N/m) | 1000 ln β at 300 K | At 600 K |
| --- | --- | --- | --- | --- | --- | --- | --- | --- |
| O | 1 | 1.995 | 40.245 | 53.479 | 85.509 | 208 | 33.45 | 9.05 |
| O | 1 | 1.991 | 40.159 | 53.437 | 85.486 | 207 | 33.36 | 9.02 |
| O | 1 | 2.018 | 42.834 | 54.033 | 85.699 | 212 | 34.71 | 9.26 |
| O | 1 | 2.017 | 42.888 | 54.080 | 85.727 | 212 | 34.82 | 9.30 |
| O | 1 | 1.990 | 39.990 | 53.336 | 85.429 | 206 | 33.13 | 8.96 |
| O | 1 | 1.994 | 40.238 | 53.485 | 85.514 | 208 | 33.47 | 9.05 |
| Pt | 1 | 1.991 | 13.715 | 41.291 | 78.869 | 413 | 0.50 | 0.13 |
| Pt | 1 | 1.990 | 13.734 | 41.294 | 78.871 | 413 | 0.50 | 0.13 |
| Po | 1 | 2.158 | 11.569 | 40.263 | 78.313 | 253 | not calculated | not calculated |
| Po | 1 | 2.160 | 11.614 | 40.272 | 78.318 | 254 | not calculated | not calculated |

### Limits

The motion is harmonic, so the peaks are symmetric. These values have no error bar of their own. As relaxed in the potential, S2 has only the symmetry P1 within the tolerance used, so tensors' entries that DFT's P2_1/m forbids, and small differences between its equal sites, shouldn't be trusted. This potential isn't exactly invariant under rotation, so that need not be a real distortion. No separate long-range electric term is added to the phonons, so the splitting of longitudinal from transverse optical modes is missing at Γ and rough near it. No neutron scattering length is tabulated for Po in pymatgen, so no G(r) is given for neutrons.
